# Simulated properties of Si3SnGeO9, polymorph F1 (part 5 of 5)

The nominal charges in Si3SnGeO9 are Si +4, Sn +2, Ge +4 and O -2. A structure search gave the polymorphs and their orderings their names. “The learned potential” is the interatomic potential of that search. PET-MAD and PET-OMat are open learned potentials, and are named wherever they're used. These logs supplement a report on the compound, whose other calculations supply the inputs that aren't derived here.

F1-28, an ordering of polymorph F1, as relaxed in r²SCAN+rVV10 with no U, in fractional coordinates:
P1; a 4.975, b 8.229, c 19.475, α 95.2, β 93.2, γ 92.9
Si 0.296 0.870 0.354
Si 0.258 0.666 0.610
Si 0.747 0.335 0.391
Si 0.232 0.295 0.604
Si 0.789 0.710 0.398
Si 0.259 0.177 0.450
Si 0.747 0.821 0.551
Si 0.318 0.365 0.849
Si 0.662 0.634 0.148
Si 0.742 0.840 0.893
Si 0.169 0.785 0.103
Si 0.813 0.210 0.894
Sn 0.695 0.585 0.745
Sn 0.304 0.413 0.257
Sn 0.693 0.063 0.246
Sn 0.304 0.931 0.757
Ge 0.722 0.133 0.651
Ge 0.252 0.159 0.106
Ge 0.256 0.673 0.949
Ge 0.740 0.332 0.047
O 0.006 0.781 0.601
O 0.515 0.305 0.444
O 0.338 0.995 0.424
O 0.546 0.307 0.633
O 0.181 0.190 0.529
O 0.835 0.810 0.473
O 0.999 0.220 0.402
O 0.490 0.692 0.556
O 0.659 0.002 0.575
O 0.480 0.715 0.368
O 0.984 0.796 0.346
O 0.063 0.201 0.659
O 0.140 0.478 0.597
O 0.861 0.523 0.404
O 0.621 0.290 0.313
O 0.389 0.711 0.688
O 0.642 0.044 0.724
O 0.370 0.956 0.287
O 0.005 0.304 0.108
O 0.530 0.816 0.952
O 0.368 0.484 0.921
O 0.477 0.790 0.136
O 0.129 0.669 0.030
O 0.869 0.326 0.966
O 0.985 0.715 0.893
O 0.481 0.177 0.041
O 0.610 0.516 0.075
O 0.503 0.210 0.863
O 0.008 0.288 0.840
O 0.973 0.706 0.156
O 0.086 0.967 0.089
O 0.876 0.024 0.905
O 0.587 0.798 0.817
O 0.410 0.198 0.188
O 0.594 0.545 0.214
O 0.390 0.452 0.782
Si has 4 O at 1.58–1.65 Å; Sn has 3 O at 2.03–2.24 Å; Ge has 4 O at 1.71–1.77 Å.
By those neighbours, the Si polyhedra share corners with one another and form chains and sheets; the Sn polyhedra share edges with one another and form isolated groups; the Ge polyhedra share corners with one another and form isolated groups and chains. All the bonds between cations and anions together form a three-dimensional network.

A calculation below may use another cell or other axes, or relax the structure again.

## Optical transitions of the defects in polymorph F1 of Si₃SnGeO₉

Light moves an electron faster than the atoms can follow. So a defect absorbs at its level's distance from a band plus the energy by which its new charge then relaxes, and emits at that distance less the relaxation of its old one. Each of those relaxation energies needs one charge calculated with the atoms where the other charge had left them.

The supercell of 112 atoms, the settings of VASP's r²SCAN+rVV10, the formation energy and the crystal's chemical potentials are those of the native point defects. There the perfect cell's energy was −1209.0519 eV, and HSE06's band edges gave E_v = 1.825 eV and a gap of 4.06 eV.

In such a cell the atoms screen the old charge q′, and only the electrons screen the new one, q. A unit charge's images cost 0.4703 eV with the electronic permittivity (as DFT gave it for the dielectric response, with principal values of 2.77, 2.79 and 2.88) and 0.2263 eV with the static one, so the relaxed atoms hold a charge p = −q′(1 − 0.2263/0.4703). After Gake, Kumagai, Freysoldt and Oba, the correction is then the old charge's own, less 0.4703(q′ + p)², plus 0.4703(q + p)², less (q + p)C + (q − q′)C′. C is the constant by which the sudden change of potential at the far atoms differs from a point charge's, and C′ is the old charge's such constant, from its table. That point charge is put on the atom with the largest share of the orbital, if that is over a quarter, and otherwise on the defect. A transition's error bar has those two constants' scatter and the two states' change with k. Levels in the gap were taken with common defects first. The list needn't be complete, and some of its defects may be rare.

### The Sn-on-Ge antisite (−1/−2)

Among the native defects, the two relaxed states gave these values.

| State | E_defect − E_perfect (eV) | Far atoms' constant (V) | E_corr (eV) | E_f against the pure elements, at E_F = 0 (eV) |
|---|---|---|---|---|
| Sn-on-Ge antisite at −1 | −4.548 | −0.146 | 0.080 | 4.26 |
| Sn-on-Ge antisite at −2 | 0.190 | −0.190 | 0.526 | 7.62 |

At charge −1, with the atoms of charge −2, VASP ended with these iterations and levels, in eV.

```
       N       E                     dE             d eps       ncg     rms          rms(c)
...
DAV:  13    -0.121252073179E+04   -0.66862E-04   -0.50757E-02  1832   0.584E-01    0.270E-01
DAV:  14    -0.121251920390E+04    0.15279E-02   -0.69540E-03  2144   0.391E-01    0.161E-01
DAV:  15    -0.121251818858E+04    0.10153E-02   -0.52764E-03  1720   0.245E-01    0.751E-02
DAV:  16    -0.121251735202E+04    0.83656E-03   -0.64865E-04   920   0.190E-01    0.432E-02
DAV:  17    -0.121251651269E+04    0.83933E-03   -0.15865E-03  1312   0.266E-01    0.617E-02
DAV:  18    -0.121251633033E+04    0.18236E-03   -0.16364E-03  1352   0.231E-01
   1 F= -.12125163E+04 E0= -.12125163E+04  d E =-.822627E-31  mag=     1.0000

  free  energy   TOTEN  =     -1212.51633033 eV
  energy  without entropy=    -1212.51633033  energy(sigma->0) =    -1212.51633033

 spin component 1
 k-point     1 :       0.1880   -0.3550    0.4580
  band No.  band energies     occupation
    337       1.8737      1.00000
    338       2.0827      1.00000
    339       2.1083      1.00000
    340       2.2247      1.00000
    341       2.2861      1.00000
    342       2.5503      1.00000
    343       5.7376      0.00000
    344       6.2700      0.00000
    345       6.4548      0.00000
    346       6.6247      0.00000
    347       6.6757      0.00000
    348       6.7610      0.00000
 spin component 2
 k-point     1 :       0.1880   -0.3550    0.4580
  band No.  band energies     occupation
    336       1.7723      1.00000
    337       2.0211      1.00000
    338       2.1048      1.00000
    339       2.1508      1.00000
    340       2.2851      1.00000
    341       2.5635      1.00000
    342       3.1594      0.00000
    343       5.7498      0.00000
    344       6.3419      0.00000
    345       6.4601      0.00000
    346       6.6523      0.00000
    347       6.6949      0.00000
```

This single point took 3 min of wall time on 16 CPU cores. Its potentials at the atoms were these, and are compared with those of the old charge's relaxed cell. Its atoms are O 1 to 72, Si 73 to 96, Ge 97 to 103 and Sn 104 to 112.

```
       1 -76.2001       2 -76.1935       3 -76.0327       4 -76.0607       5 -76.1461
       6 -76.1356       7 -76.3456       8 -76.0188       9 -75.9330      10 -76.1669
      11 -76.1981      12 -76.1106      13 -76.1455      14 -76.3118      15 -75.7504
      16 -75.2180      17 -75.2553      18 -75.0370      19 -76.5660      20 -76.4122
      21 -76.3487      22 -76.3776      23 -76.5247      24 -76.5122      25 -75.9480
      26 -76.6101      27 -76.4465      28 -76.4617      29 -76.3126      30 -76.2772
      31 -76.5425      32 -76.3746      33 -75.6347      34 -76.1835      35 -75.1233
      36 -75.0602      37 -76.3031      38 -76.1781      39 -76.0372      40 -76.1225
      41 -76.1994      42 -76.1217      43 -76.3853      44 -76.0777      45 -75.8942
      46 -76.2401      47 -76.1946      48 -76.1885      49 -76.2379      50 -76.3613
      51 -75.7871      52 -75.8407      53 -75.1069      54 -75.1012      55 -76.5919
      56 -75.6038      57 -75.1977      58 -76.4432      59 -75.7152      60 -76.5561
      61 -76.4957      62 -76.5857      63 -76.3627      64 -76.1060      65 -76.0501
      66 -76.2883      67 -76.6784      68 -76.6820      69 -76.1083      70 -76.1515
      71 -75.1826      72 -74.9533      73 -89.0764      74 -89.1094      75 -89.3901
      76 -89.2793      77 -89.4327      78 -89.4694      79 -89.3362      80 -89.2351
      81 -89.2482      82 -89.4028      83 -89.6144      84 -89.6015      85 -89.1115
      86 -89.3861      87 -89.4238      88 -89.3669      89 -89.4544      90 -89.4742
      91 -89.2987      92 -88.7441      93 -89.2380      94 -89.3473      95 -89.4189
      96 -89.6468      97 -37.7232      98 -38.3026      99 -38.3244     100 -38.4334
     101 -37.6147     102 -38.2278     103 -38.3623     104-108.4260     105-108.4531
     106-108.4991     107-108.0172     108-108.4494     109-108.4702     110-109.5241
     111-108.4990     112-108.7039
```

Here p = 1.038, and C = 0.065 V with a scatter of 0.149 V, so the correction is 0.526 − 0.4703 × (−0.962)² + 0.4703 × (0.038)² − (0.038)(0.065) − (+1)(−0.190) = +0.278 eV. Charge −1 then relaxes by (−1212.5163 + (0.278)) − (−1213.5998 + (0.080)) = 1.28 eV.

At charge −2, with the atoms of charge −1, VASP ended with these iterations and levels, in eV.

```
       N       E                     dE             d eps       ncg     rms          rms(c)
...
DAV:   4    -0.120805049120E+04    0.94697E-01   -0.39202E-01   976   0.263E+00    0.973E-01
DAV:   5    -0.120804582029E+04    0.46709E-02   -0.22092E-01   856   0.117E+00    0.449E-01
DAV:   6    -0.120804291410E+04    0.29062E-02   -0.27350E-02   808   0.520E-01    0.281E-01
DAV:   7    -0.120804345340E+04   -0.53931E-03   -0.11706E-02   856   0.365E-01    0.130E-01
DAV:   8    -0.120804355355E+04   -0.10014E-03   -0.48552E-03   792   0.227E-01    0.939E-02
DAV:   9    -0.120804352436E+04    0.29189E-04   -0.15170E-03   432   0.130E-01
   1 F= -.12080435E+04 E0= -.12080435E+04  d E =-.271798E-13

  free  energy   TOTEN  =     -1208.04352436 eV
  energy  without entropy=    -1208.04352436  energy(sigma->0) =    -1208.04352436

 k-point     1 :       0.1880   -0.3550    0.4580
  band No.  band energies     occupation
    337       1.9361      2.00000
    338       2.0303      2.00000
    339       2.1978      2.00000
    340       2.3261      2.00000
    341       2.5773      2.00000
    342       5.5778      2.00000
    343       5.8871      0.00000
    344       6.2140      0.00000
    345       6.5598      0.00000
    346       6.7198      0.00000
    347       6.7595      0.00000
    348       6.8119      0.00000
```

This single point took 2 min of wall time on 16 CPU cores. Its potentials at the atoms were these, and are compared with those of the old charge's relaxed cell. Its atoms are O 1 to 72, Si 73 to 96, Ge 97 to 103 and Sn 104 to 112.

```
       1 -76.7370       2 -76.8778       3 -76.7199       4 -76.4759       5 -76.8127
       6 -76.8417       7 -76.9949       8 -76.6313       9 -76.4359      10 -76.8269
      11 -76.7732      12 -76.4695      13 -76.6749      14 -76.9734      15 -76.2109
      16 -75.5479      17 -75.2907      18 -75.4989      19 -76.2412      20 -75.6737
      21 -75.8274      22 -76.2653      23 -76.0097      24 -75.9404      25 -74.4630
      26 -76.0175      27 -75.9952      28 -76.0042      29 -75.9517      30 -75.9753
      31 -76.2374      32 -75.7649      33 -75.4339      34 -76.1490      35 -75.2921
      36 -74.7998      37 -76.7498      38 -76.8786      39 -76.7220      40 -76.5213
      41 -76.8337      42 -76.8594      43 -77.0186      44 -76.6397      45 -76.4202
      46 -76.8539      47 -76.7714      48 -76.4901      49 -76.6811      50 -76.9974
      51 -76.2466      52 -75.8561      53 -75.2555      54 -75.4781      55 -76.2375
      56 -73.8729      57 -74.2896      58 -76.1166      59 -74.4038      60 -76.0376
      61 -75.7818      62 -76.1521      63 -75.9605      64 -75.7590      65 -75.6660
      66 -76.2025      67 -76.0276      68 -75.8331      69 -75.4785      70 -76.1822
      71 -75.2968      72 -74.7490      73 -89.6817      74 -89.6531      75 -90.0288
      76 -89.8007      77 -90.1001      78 -90.1650      79 -89.9318      80 -88.8527
      81 -89.1163      82 -88.5453      83 -89.3700      84 -89.0982      85 -89.6819
      86 -89.7656      87 -90.0509      88 -89.8345      89 -90.1131      90 -90.1684
      91 -89.9219      92 -88.2906      93 -89.1094      94 -88.3748      95 -88.7757
      96 -89.1535      97 -38.0137      98 -37.8630      99 -37.7162     100 -37.8755
     101 -37.9746     102 -37.9518     103 -37.9096     104-108.0328     105-108.7368
     106-108.6908     107-108.1229     108-108.2608     109-108.7440     110-106.9695
     111-108.7134     112-108.2898
```

Here p = 0.519, and C = −0.164 V with a scatter of 0.129 V, so the correction is 0.080 − 0.4703 × (−0.481)² + 0.4703 × (−1.481)² − (−1.481)(−0.164) − (−1)(−0.146) = +0.613 eV. Charge −2 then relaxes by (−1208.0435 + (0.613)) − (−1208.8614 + (0.526)) = 0.91 eV.

The level is the difference of the two formation energies, 7.62 − (4.26) = 3.36 eV above the valence band. Between the two relaxed structures the atoms move by ΔQ = √(Σ m Δr²) = 5.09 amu^½ Å, and the furthest by 0.32 Å. Charge −1 is never the lowest, so it is metastable. ΔQ counts only the supercell's atoms, so the frequency takes the relaxation energies E′ before any correction, 1.084 eV at charge −1 and 0.818 eV at −2. Taking that one coordinate as harmonic, ħω = ħ√(2E′)/ΔQ is then 18.7 and 16.3 meV. The Huang–Rhys factors, the corrected energies over those, are 68.5 and 55.7. An emission band's width is √(8 ln 2) S_g ħω_g √(coth(ħω_e/2kT)/S_e), where g is the state that it ends in and e the one that it starts from.

| The carrier comes from or goes to the | Zero-phonon line (eV) | Absorption (eV) | Emission (eV) | Width at 300 K (eV) |
|---|---|---|---|---|
| conduction band | 4.06 − 3.36 = 0.70 | 0.70 + 1.28 = 1.98 ± 0.28 | 0.70 − 0.91 = −0.21 ± 0.22 (so no light) |  |
| valence band | 3.36 | 3.36 + 0.91 = 4.27 ± 0.22 | 3.36 − 1.28 = 2.08 ± 0.28 | 0.73 |

### The Sn-on-Ge antisite (0/−1)

Among the native defects, the two relaxed states gave these values.

| State | E_defect − E_perfect (eV) | Far atoms' constant (V) | E_corr (eV) | E_f against the pure elements, at E_F = 0 (eV) |
|---|---|---|---|---|
| Sn-on-Ge antisite at 0 | −9.690 | 0.000 | 0.000 | 0.86 |
| Sn-on-Ge antisite at −1 | −4.548 | −0.146 | 0.080 | 4.26 |

At charge 0, with the atoms of charge −1, VASP ended with these iterations and levels, in eV.

```
       N       E                     dE             d eps       ncg     rms          rms(c)
...
DAV:   4    -0.121722916095E+04    0.15058E+00   -0.70649E-01   856   0.233E+00    0.123E+00
DAV:   5    -0.121722681910E+04    0.23418E-02   -0.45520E-01   824   0.144E+00    0.541E-01
DAV:   6    -0.121722075459E+04    0.60645E-02   -0.36079E-02   904   0.550E-01    0.284E-01
DAV:   7    -0.121722084862E+04   -0.94028E-04   -0.15334E-02   800   0.298E-01    0.115E-01
DAV:   8    -0.121722094594E+04   -0.97322E-04   -0.33257E-03   904   0.137E-01    0.109E-01
DAV:   9    -0.121722104491E+04   -0.98971E-04   -0.38427E-04   432   0.663E-02
   1 F= -.12172210E+04 E0= -.12172210E+04  d E =-.426196E-28

  free  energy   TOTEN  =     -1217.22104491 eV
  energy  without entropy=    -1217.22104491  energy(sigma->0) =    -1217.22104491

 k-point     1 :       0.1880   -0.3550    0.4580
  band No.  band energies     occupation
    336       1.7659      2.00000
    337       1.9390      2.00000
    338       1.9979      2.00000
    339       2.2549      2.00000
    340       2.2928      2.00000
    341       2.4726      2.00000
    342       3.0644      0.00000
    343       5.8360      0.00000
    344       6.2634      0.00000
    345       6.5242      0.00000
    346       6.5967      0.00000
    347       6.6941      0.00000
```

This single point took 3 min of wall time on 16 CPU cores. Its potentials at the atoms were these, and are compared with those of the old charge's relaxed cell. Its atoms are O 1 to 72, Si 73 to 96, Ge 97 to 103 and Sn 104 to 112.

```
       1 -76.2063       2 -75.9366       3 -75.7718       4 -76.0835       5 -76.0018
       6 -75.9453       7 -76.0923       8 -75.9639       9 -75.8353      10 -75.9333
      11 -75.9219      12 -76.0815      13 -76.1129      14 -76.0470      15 -75.5864
      16 -75.6160      17 -75.3321      18 -74.8469      19 -76.5013      20 -76.6487
      21 -76.4913      22 -76.2979      23 -76.5733      24 -76.6277      25 -77.1762
      26 -76.5764      27 -76.3934      28 -76.6035      29 -76.4537      30 -76.3054
      31 -76.4817      32 -76.6908      33 -76.1642      34 -76.0188      35 -74.9930
      36 -75.2646      37 -76.2372      38 -75.9328      39 -75.7850      40 -76.0873
      41 -76.0243      42 -75.9632      43 -76.1189      44 -75.9747      45 -75.7933
      46 -75.9751      47 -75.9061      48 -76.1444      49 -76.1592      50 -76.0695
      51 -75.6211      52 -75.8931      53 -75.2006      54 -74.8650      55 -76.5160
      56 -76.8041      57 -76.0036      58 -76.4537      59 -76.6844      60 -76.6328
      61 -76.7570      62 -76.4918      63 -76.3697      64 -76.4496      65 -76.3387
      66 -76.1956      67 -76.7333      68 -77.0596      69 -76.3696      70 -75.9704
      71 -75.0164      72 -75.1997      73 -88.8162      74 -89.2038      75 -89.1455
      76 -89.2290      77 -89.1691      78 -89.2289      79 -89.2143      80 -89.3643
      81 -89.1648      82 -89.8831      83 -89.5422      84 -89.7792      85 -88.8375
      86 -89.3206      87 -89.1659      88 -89.2743      89 -89.1818      90 -89.2283
      91 -89.2090      92 -89.1364      93 -89.1587      94 -89.8102      95 -89.6624
      96 -89.8673      97 -37.6877      98 -38.2182      99 -38.4755     100 -38.3800
     101 -37.5924     102 -38.1153     103 -38.3070     104-108.6754     105-108.2784
     106-108.2656     107-108.3582     108-108.5508     109-108.2890     110-110.9056
     111-108.2698     112-108.7277
```

Here p = 0.519, and C = 0.069 V with a scatter of 0.117 V, so the correction is 0.080 − 0.4703 × (−0.481)² + 0.4703 × (0.519)² − (0.519)(0.069) − (+1)(−0.146) = +0.208 eV. Charge 0 then relaxes by (−1217.2210 + (0.208)) − (−1218.7423 + (0.000)) = 1.73 eV.

At charge −1, with the atoms of charge 0, VASP ended with these iterations and levels, in eV.

```
       N       E                     dE             d eps       ncg     rms          rms(c)
...
DAV:  13    -0.121298170812E+04   -0.13588E-02   -0.37291E-02  1832   0.526E-01    0.230E-01
DAV:  14    -0.121298089402E+04    0.81410E-03   -0.54021E-03  2088   0.320E-01    0.125E-01
DAV:  15    -0.121298029893E+04    0.59508E-03   -0.33782E-03  1584   0.184E-01    0.496E-02
DAV:  16    -0.121297986221E+04    0.43673E-03   -0.41280E-04   864   0.169E-01    0.350E-02
DAV:  17    -0.121297954400E+04    0.31820E-03   -0.82403E-04  1056   0.157E-01    0.348E-02
DAV:  18    -0.121297956329E+04   -0.19285E-04   -0.98104E-04  1184   0.117E-01
   1 F= -.12129796E+04 E0= -.12129796E+04  d E =-.100694E-12  mag=     1.0000

  free  energy   TOTEN  =     -1212.97956329 eV
  energy  without entropy=    -1212.97956329  energy(sigma->0) =    -1212.97956329

 spin component 1
 k-point     1 :       0.1880   -0.3550    0.4580
  band No.  band energies     occupation
    337       1.8118      1.00000
    338       2.0194      1.00000
    339       2.1780      1.00000
    340       2.2518      1.00000
    341       2.3612      1.00000
    342       5.8668      1.00000
    343       6.1381      0.00000
    344       6.4801      0.00000
    345       6.5072      0.00000
    346       6.5472      0.00000
    347       6.7563      0.00000
    348       6.9748      0.00000
 spin component 2
 k-point     1 :       0.1880   -0.3550    0.4580
  band No.  band energies     occupation
    336       1.8206      1.00000
    337       1.8323      1.00000
    338       2.0366      1.00000
    339       2.2071      1.00000
    340       2.2658      1.00000
    341       2.3837      1.00000
    342       5.9908      0.00000
    343       6.2170      0.00000
    344       6.5459      0.00000
    345       6.5706      0.00000
    346       6.6041      0.00000
    347       6.8366      0.00000
```

This single point took 6 min of wall time on 16 CPU cores. Its potentials at the atoms were these, and are compared with those of the old charge's relaxed cell. Its atoms are O 1 to 72, Si 73 to 96, Ge 97 to 103 and Sn 104 to 112.

```
       1 -76.7232       2 -76.4994       3 -76.3451       4 -76.5502       5 -76.6133
       6 -76.5699       7 -76.6303       8 -76.5742       9 -76.3686      10 -76.4221
      11 -76.3569      12 -76.4674      13 -76.6430      14 -76.5829      15 -75.8494
      16 -75.9816      17 -75.4261      18 -75.0905      19 -76.0044      20 -76.0318
      21 -76.0417      22 -76.1207      23 -76.0718      24 -76.1043      25 -75.6058
      26 -75.9267      27 -75.8831      28 -76.2217      29 -76.1655      30 -75.9797
      31 -76.1068      32 -76.1803      33 -75.8447      34 -75.7665      35 -74.9794
      36 -75.1170      37 -76.7325      38 -76.5313      39 -76.3443      40 -76.5414
      41 -76.6295      42 -76.5877      43 -76.6430      44 -76.5865      45 -76.3576
      46 -76.4560      47 -76.3648      48 -76.4814      49 -76.6583      50 -76.6011
      51 -75.8799      52 -76.0408      53 -75.4126      54 -75.0716      55 -76.0505
      56 -75.4846      57 -75.5370      58 -76.1423      59 -75.5389      60 -76.0351
      61 -76.1982      62 -75.9698      63 -76.0567      64 -76.2154      65 -76.1260
      66 -76.0507      67 -76.0253      68 -76.2060      69 -75.8304      70 -75.8361
      71 -75.0712      72 -75.1173      73 -89.2549      74 -89.7402      75 -89.6421
      76 -89.7601      77 -89.7148      78 -89.8263      79 -89.8095      80 -89.0628
      81 -88.9487      82 -89.0894      83 -89.2586      84 -89.3896      85 -89.2707
      86 -89.7652      87 -89.6709      88 -89.7579      89 -89.7255      90 -89.8240
      91 -89.8102      92 -88.9099      93 -89.0421      94 -89.1176      95 -89.0707
      96 -89.3940      97 -38.0166      98 -37.6450      99 -37.9497     100 -37.7721
     101 -38.0041     102 -37.6988     103 -37.7986     104-108.4722     105-108.3425
     106-108.3132     107-108.4520     108-108.5390     109-108.4007     110-108.9252
     111-108.2875     112-108.5002
```

Here p = 0.000, and C = −0.198 V with a scatter of 0.209 V, so the correction is 0.000 − 0.4703 × (0.000)² + 0.4703 × (−1.000)² − (−1.000)(−0.198) − (−1)(0.000) = +0.273 eV. Charge −1 then relaxes by (−1212.9796 + (0.273)) − (−1213.5998 + (0.080)) = 0.81 eV. At these atoms the electron is spread widely enough to count as a band's, so the defect's own relaxation energy may be larger than this.

The level is the difference of the two formation energies, 4.26 − (0.86) = 3.40 eV above the valence band. Charge −1 is never the lowest, so it is metastable. A carrier spread out at the other charge's atoms, so the marked energies may be only bounds, with no band shape.

| The carrier comes from or goes to the | Zero-phonon line (eV) | Absorption (eV) | Emission (eV) | Width at 300 K (eV) |
|---|---|---|---|---|
| conduction band | 4.06 − 3.40 = 0.66 | 0.66 + 1.73 = 2.39 ± 0.13 | 0.66 − 0.81 = −0.15 ± 0.21 or less (so no light) |  |
| valence band | 3.40 | 3.40 + 0.81 = 4.21 ± 0.21 or more | 3.40 − 1.73 = 1.67 ± 0.13 |  |

### The Sn-on-Si antisite (−1/−2)

Among the native defects, the two relaxed states gave these values.

| State | E_defect − E_perfect (eV) | Far atoms' constant (V) | E_corr (eV) | E_f against the pure elements, at E_F = 0 (eV) |
|---|---|---|---|---|
| Sn-on-Si antisite at −1 | −5.932 | −0.135 | 0.092 | 7.97 |
| Sn-on-Si antisite at −2 | −1.408 | −0.200 | 0.505 | 11.08 |

At charge −1, with the atoms of charge −2, VASP ended with these iterations and levels, in eV.

```
       N       E                     dE             d eps       ncg     rms          rms(c)
...
DAV:  14    -0.121391507975E+04    0.37374E-02   -0.94651E-03  2216   0.535E-01    0.197E-01
DAV:  15    -0.121391315954E+04    0.19202E-02   -0.97420E-03  1816   0.369E-01    0.104E-01
DAV:  16    -0.121391158581E+04    0.15737E-02   -0.14728E-03  1408   0.263E-01    0.671E-02
DAV:  17    -0.121390970435E+04    0.18815E-02   -0.48745E-03  1800   0.515E-01    0.821E-02
DAV:  18    -0.121390984311E+04   -0.13875E-03   -0.40425E-03  1640   0.225E-01    0.531E-02
DAV:  19    -0.121391000464E+04   -0.16153E-03   -0.16366E-03  1464   0.108E-01
   1 F= -.12139100E+04 E0= -.12139100E+04  d E =-.237700E-17  mag=     1.0000

  free  energy   TOTEN  =     -1213.91000464 eV
  energy  without entropy=    -1213.91000464  energy(sigma->0) =    -1213.91000464

 spin component 1
 k-point     1 :       0.1880   -0.3550    0.4580
  band No.  band energies     occupation
    337       1.8653      1.00000
    338       2.0206      1.00000
    339       2.1327      1.00000
    340       2.1920      1.00000
    341       2.4732      1.00000
    342       2.6830      1.00000
    343       5.5754      0.00000
    344       6.2027      0.00000
    345       6.3504      0.00000
    346       6.4833      0.00000
    347       6.5654      0.00000
    348       6.6833      0.00000
 spin component 2
 k-point     1 :       0.1880   -0.3550    0.4580
  band No.  band energies     occupation
    336       1.6739      1.00000
    337       2.0198      1.00000
    338       2.1118      1.00000
    339       2.1920      1.00000
    340       2.5061      1.00000
    341       2.7175      1.00000
    342       2.9682      0.00000
    343       5.6040      0.00000
    344       6.2648      0.00000
    345       6.4066      0.00000
    346       6.5345      0.00000
    347       6.6058      0.00000
```

This single point took 15 min of wall time on 16 CPU cores. Its potentials at the atoms were these, and are compared with those of the old charge's relaxed cell. Its atoms are O 1 to 72, Si 73 to 95, Ge 96 to 103 and Sn 104 to 112.

```
       1 -76.2282       2 -76.1925       3 -76.0307       4 -76.0179       5 -76.1211
       6 -76.0788       7 -76.3451       8 -75.9451       9 -75.8093      10 -76.1788
      11 -76.1858      12 -75.9911      13 -76.1187      14 -76.3237      15 -75.8652
      16 -75.5581      17 -74.9224      18 -75.1363      19 -76.7310      20 -76.4194
      21 -76.2781      22 -76.5362      23 -76.7290      24 -76.5827      25 -76.5661
      26 -76.7704      27 -76.4309      28 -76.3063      29 -76.3309      30 -76.3440
      31 -76.9262      32 -75.7836      33 -75.9943      34 -76.2278      35 -75.2740
      36 -75.1079      37 -76.0413      38 -76.1728      39 -76.0464      40 -75.8337
      41 -76.0672      42 -76.0721      43 -76.3795      44 -75.8672      45 -75.7317
      46 -76.1910      47 -76.1837      48 -76.0183      49 -75.9694      50 -76.3197
      51 -75.8764      52 -75.1497      53 -75.0689      54 -75.1240      55 -76.6564
      56 -75.7867      57 -76.2808      58 -76.5968      59 -76.3524      60 -76.6674
      61 -76.2486      62 -76.6795      63 -76.5594      64 -76.3269      65 -76.2597
      66 -76.4377      67 -76.6907      68 -76.5913      69 -75.1412      70 -76.2645
      71 -75.2562      72 -74.9023      73 -89.1053      74 -89.2185      75 -89.4330
      76 -89.2568      77 -89.4219      78 -89.4639      79 -89.2071      80 -89.2109
      81 -89.3173      82 -89.5535      83 -89.8665      84 -89.4179      85 -89.1001
      86 -89.0120      87 -89.4363      88 -89.1459      89 -89.4174      90 -89.4431
      91 -89.2271      92 -89.0784      93 -89.3774      94 -89.6651      95 -89.7062
      96 -37.5238      97 -38.4164      98 -38.2858      99 -38.5051     100 -37.5132
     101 -38.4223     102 -38.0413     103 -38.4663     104-108.4018     105-108.5753
     106-108.5727     107-108.4423     108-108.2160     109-108.5895     110-109.6009
     111-108.5653     112-107.9139
```

Here p = 1.038, and C = 0.067 V with a scatter of 0.105 V, so the correction is 0.505 − 0.4703 × (−0.962)² + 0.4703 × (0.038)² − (0.038)(0.067) − (+1)(−0.200) = +0.268 eV. Charge −1 then relaxes by (−1213.9100 + (0.268)) − (−1214.9841 + (0.092)) = 1.25 eV.

At charge −2, with the atoms of charge −1, VASP ended with these iterations and levels, in eV.

```
       N       E                     dE             d eps       ncg     rms          rms(c)
...
DAV:   3    -0.120972256602E+04   -0.65582E-01   -0.18817E+00   944   0.377E+00    0.224E+00
DAV:   4    -0.120962951573E+04    0.93050E-01   -0.47809E-01   984   0.246E+00    0.925E-01
DAV:   5    -0.120962554732E+04    0.39684E-02   -0.16784E-01   848   0.947E-01    0.327E-01
DAV:   6    -0.120962374640E+04    0.18009E-02   -0.14996E-02   840   0.405E-01    0.202E-01
DAV:   7    -0.120962394063E+04   -0.19423E-03   -0.40970E-03   800   0.199E-01    0.103E-01
DAV:   8    -0.120962414315E+04   -0.20252E-03   -0.87530E-04   520   0.773E-02
   1 F= -.12096241E+04 E0= -.12096241E+04  d E =-.169824E-26

  free  energy   TOTEN  =     -1209.62414315 eV
  energy  without entropy=    -1209.62414315  energy(sigma->0) =    -1209.62414315

 k-point     1 :       0.1880   -0.3550    0.4580
  band No.  band energies     occupation
    337       1.8711      2.00000
    338       1.9472      2.00000
    339       2.2333      2.00000
    340       2.5194      2.00000
    341       2.8585      2.00000
    342       5.4289      2.00000
    343       5.8199      0.00000
    344       6.1289      0.00000
    345       6.5172      0.00000
    346       6.6063      0.00000
    347       6.7533      0.00000
    348       6.7837      0.00000
```

This single point took 3 min of wall time on 16 CPU cores. Its potentials at the atoms were these, and are compared with those of the old charge's relaxed cell. Its atoms are O 1 to 72, Si 73 to 95, Ge 96 to 103 and Sn 104 to 112.

```
       1 -76.7463       2 -76.9073       3 -76.7347       4 -76.5296       5 -76.8257
       6 -76.8443       7 -77.0317       8 -76.6408       9 -76.4038      10 -76.8281
      11 -76.8177      12 -76.4237      13 -76.6720      14 -77.0016      15 -76.2850
      16 -75.7598      17 -75.1072      18 -75.5243      19 -76.3674      20 -75.5621
      21 -75.5659      22 -76.3575      23 -75.7621      24 -75.7990      25 -75.8017
      26 -76.0515      27 -76.0574      28 -75.7401      29 -75.8667      30 -76.2603
      31 -76.2093      32 -74.3060      33 -75.6500      34 -76.2115      35 -75.4093
      36 -74.8360      37 -76.6709      38 -76.8903      39 -76.7644      40 -76.3853
      41 -76.7839      42 -76.8386      43 -77.0581      44 -76.5768      45 -76.3729
      46 -76.8472      47 -76.7912      48 -76.4161      49 -76.5942      50 -77.0038
      51 -76.2594      52 -75.5133      53 -75.2329      54 -75.5195      55 -76.2190
      56 -74.1365      57 -75.5460      58 -76.3524      59 -75.7411      60 -76.0721
      61 -74.4817      62 -76.1590      63 -76.1108      64 -75.8527      65 -75.6231
      66 -76.2455      67 -76.2880      68 -76.0400      69 -74.5033      70 -76.1879
      71 -75.3893      72 -74.6050      73 -89.6995      74 -89.7226      75 -90.0685
      76 -89.8122      77 -90.1205      78 -90.1911      79 -89.9010      80 -88.7404
      81 -89.2313      82 -88.9587      83 -89.3509      84 -88.5150      85 -89.7099
      86 -89.5901      87 -90.0734      88 -89.7365      89 -90.1192      90 -90.1695
      91 -89.9008      92 -88.5866      93 -89.2284      94 -89.3685      95 -89.1997
      96 -37.9226      97 -38.0148      98 -37.1837      99 -37.8685     100 -37.9347
     101 -37.9432     102 -37.0679     103 -37.9615     104-108.3449     105-108.8274
     106-108.7867     107-108.2663     108-107.7720     109-108.8158     110-106.9517
     111-108.7798     112-107.8850
```

Here p = 0.519, and C = −0.150 V with a scatter of 0.161 V, so the correction is 0.092 − 0.4703 × (−0.481)² + 0.4703 × (−1.481)² − (−1.481)(−0.150) − (−1)(−0.135) = +0.658 eV. Charge −2 then relaxes by (−1209.6241 + (0.658)) − (−1210.4594 + (0.505)) = 0.99 eV.

The level is the difference of the two formation energies, 11.08 − (7.97) = 3.11 eV above the valence band. Between the two relaxed structures the atoms move by ΔQ = √(Σ m Δr²) = 6.66 amu^½ Å, and the furthest by 0.40 Å. ΔQ counts only the supercell's atoms, so the frequency takes the relaxation energies E′ before any correction, 1.074 eV at charge −1 and 0.835 eV at −2. Taking that one coordinate as harmonic, ħω = ħ√(2E′)/ΔQ is then 14.2 and 12.6 meV. The Huang–Rhys factors, the corrected energies over those, are 87.8 and 78.7. An emission band's width is √(8 ln 2) S_g ħω_g √(coth(ħω_e/2kT)/S_e), where g is the state that it ends in and e the one that it starts from.

| The carrier comes from or goes to the | Zero-phonon line (eV) | Absorption (eV) | Emission (eV) | Width at 300 K (eV) |
|---|---|---|---|---|
| conduction band | 4.06 − 3.11 = 0.94 | 0.94 + 1.25 = 2.19 ± 0.31 | 0.94 − 0.99 = −0.05 ± 0.28 (so no light) |  |
| valence band | 3.11 | 3.11 + 0.99 = 4.10 ± 0.28 | 3.11 − 1.25 = 1.86 ± 0.31 | 0.68 |

### The Sn-on-Si antisite (0/−1)

Among the native defects, the two relaxed states gave these values.

| State | E_defect − E_perfect (eV) | Far atoms' constant (V) | E_corr (eV) | E_f against the pure elements, at E_F = 0 (eV) |
|---|---|---|---|---|
| Sn-on-Si antisite at 0 | −10.749 | 0.000 | 0.000 | 4.89 |
| Sn-on-Si antisite at −1 | −5.932 | −0.135 | 0.092 | 7.97 |

At charge 0, with the atoms of charge −1, VASP ended with these iterations and levels, in eV.

```
       N       E                     dE             d eps       ncg     rms          rms(c)
...
DAV:   4    -0.121828908322E+04    0.11902E+00   -0.57026E-01   840   0.209E+00    0.107E+00
DAV:   5    -0.121828724940E+04    0.18338E-02   -0.31009E-01   888   0.122E+00    0.449E-01
DAV:   6    -0.121828303633E+04    0.42131E-02   -0.24915E-02   912   0.467E-01    0.244E-01
DAV:   7    -0.121828340050E+04   -0.36417E-03   -0.12242E-02   760   0.273E-01    0.114E-01
DAV:   8    -0.121828341396E+04   -0.13462E-04   -0.24227E-03   776   0.123E-01    0.104E-01
DAV:   9    -0.121828346724E+04   -0.53280E-04   -0.36518E-04   416   0.668E-02
   1 F= -.12182835E+04 E0= -.12182835E+04  d E =-.119207E-22

  free  energy   TOTEN  =     -1218.28346724 eV
  energy  without entropy=    -1218.28346724  energy(sigma->0) =    -1218.28346724

 k-point     1 :       0.1880   -0.3550    0.4580
  band No.  band energies     occupation
    336       1.8864      2.00000
    337       1.8980      2.00000
    338       2.1905      2.00000
    339       2.2401      2.00000
    340       2.4043      2.00000
    341       2.4133      2.00000
    342       2.7849      0.00000
    343       5.6888      0.00000
    344       6.2957      0.00000
    345       6.4471      0.00000
    346       6.5423      0.00000
    347       6.5994      0.00000
```

This single point took 3 min of wall time on 16 CPU cores. Its potentials at the atoms were these, and are compared with those of the old charge's relaxed cell. Its atoms are O 1 to 72, Si 73 to 95, Ge 96 to 103 and Sn 104 to 112.

```
       1 -76.2012       2 -75.9225       3 -75.7499       4 -76.0462       5 -75.9651
       6 -75.8960       7 -76.0939       8 -75.9086       9 -75.7590      10 -75.8949
      11 -75.9219      12 -75.9936      13 -76.0814      14 -76.0379      15 -75.6342
      16 -75.7276      17 -75.1098      18 -74.8599      19 -76.6279      20 -76.6949
      21 -76.5981      22 -76.5081      23 -77.0455      24 -76.7196      25 -76.8637
      26 -76.6935      27 -76.4383      28 -76.6167      29 -76.4796      30 -76.2800
      31 -76.9838      32 -76.8616      33 -76.0811      34 -76.0409      35 -75.0759
      36 -75.2564      37 -76.0755      38 -75.9085      39 -75.7821      40 -75.9165
      41 -75.9281      42 -75.9098      43 -76.1164      44 -75.8848      45 -75.6942
      46 -75.9293      47 -75.8997      48 -76.0070      49 -76.0004      50 -76.0410
      51 -75.6091      52 -75.6332      53 -75.1541      54 -74.8643      55 -76.5998
      56 -77.0172      57 -76.7533      58 -76.5241      59 -76.6413      60 -76.7079
      61 -77.2738      62 -76.6153      63 -76.4856      64 -76.5196      65 -76.5397
      66 -76.3878      67 -76.6505      68 -76.7667      69 -75.7726      70 -76.0654
      71 -75.0808      72 -75.1616      73 -88.8084      74 -89.2157      75 -89.1496
      76 -89.1903      77 -89.1485      78 -89.2125      79 -89.1259      80 -89.4127
      81 -89.2236      82 -89.7543      83 -89.8973      84 -89.8305      85 -88.8241
      86 -89.1320      87 -89.1553      88 -89.1255      89 -89.1568      90 -89.1934
      91 -89.1583      92 -89.3632      93 -89.2589      94 -89.6935      95 -89.8233
      96 -37.5459      97 -38.3073      98 -38.6653      99 -38.4678     100 -37.5158
     101 -38.3291     102 -38.5998     103 -38.3951     104-108.5111     105-108.3427
     106-108.3324     107-108.5005     108-108.4657     109-108.3563     110-110.8972
     111-108.3127     112-108.2505
```

Here p = 0.519, and C = 0.056 V with a scatter of 0.067 V, so the correction is 0.092 − 0.4703 × (−0.481)² + 0.4703 × (0.519)² − (0.519)(0.056) − (+1)(−0.135) = +0.215 eV. Charge 0 then relaxes by (−1218.2835 + (0.215)) − (−1219.8012 + (0.000)) = 1.73 eV.

At charge −1, with the atoms of charge 0, VASP ended with these iterations and levels, in eV.

```
       N       E                     dE             d eps       ncg     rms          rms(c)
...
DAV:  13    -0.121422900940E+04   -0.21896E-02   -0.26208E-02  1712   0.437E-01    0.229E-01
DAV:  14    -0.121422863698E+04    0.37242E-03   -0.48184E-03  2064   0.270E-01    0.114E-01
DAV:  15    -0.121422801325E+04    0.62373E-03   -0.29423E-03  1544   0.192E-01    0.490E-02
DAV:  16    -0.121422770589E+04    0.30736E-03   -0.35680E-04   872   0.136E-01    0.307E-02
DAV:  17    -0.121422724714E+04    0.45875E-03   -0.43215E-04   896   0.162E-01    0.269E-02
DAV:  18    -0.121422710266E+04    0.14448E-03   -0.94865E-04  1128   0.166E-01
   1 F= -.12142271E+04 E0= -.12142271E+04  d E =-.367793E-11  mag=     1.0000

  free  energy   TOTEN  =     -1214.22710266 eV
  energy  without entropy=    -1214.22710266  energy(sigma->0) =    -1214.22710266

 spin component 1
 k-point     1 :       0.1880   -0.3550    0.4580
  band No.  band energies     occupation
    337       1.9423      1.00000
    338       2.0226      1.00000
    339       2.1746      1.00000
    340       2.2031      1.00000
    341       2.4987      1.00000
    342       5.7058      1.00000
    343       5.9883      0.00000
    344       6.3735      0.00000
    345       6.4986      0.00000
    346       6.6522      0.00000
    347       6.8304      0.00000
    348       6.8925      0.00000
 spin component 2
 k-point     1 :       0.1880   -0.3550    0.4580
  band No.  band energies     occupation
    336       1.6852      1.00000
    337       1.9652      1.00000
    338       2.0428      1.00000
    339       2.1950      1.00000
    340       2.2189      1.00000
    341       2.5263      1.00000
    342       5.8552      0.00000
    343       6.1115      0.00000
    344       6.4255      0.00000
    345       6.5556      0.00000
    346       6.6973      0.00000
    347       6.8864      0.00000
```

This single point took 3 min of wall time on 16 CPU cores. Its potentials at the atoms were these, and are compared with those of the old charge's relaxed cell. Its atoms are O 1 to 72, Si 73 to 95, Ge 96 to 103 and Sn 104 to 112.

```
       1 -76.6804       2 -76.6149       3 -76.4274       4 -76.4846       5 -76.6348
       6 -76.6142       7 -76.7228       8 -76.5586       9 -76.3227      10 -76.5260
      11 -76.4955      12 -76.3864      13 -76.5919      14 -76.6964      15 -76.0203
      16 -75.9552      17 -75.2530      18 -75.2210      19 -76.2305      20 -75.9328
      21 -75.8596      22 -76.3057      23 -76.0720      24 -76.0248      25 -76.0824
      26 -76.0519      27 -76.0729      28 -76.0205      29 -76.0467      30 -76.1880
      31 -76.2225      32 -75.4635      33 -75.8030      34 -76.0114      35 -75.2009
      36 -75.0663      37 -76.6567      38 -76.5891      39 -76.4472      40 -76.4271
      41 -76.5950      42 -76.6136      43 -76.7306      44 -76.5328      45 -76.3018
      46 -76.5595      47 -76.4844      48 -76.3857      49 -76.6131      50 -76.6964
      51 -76.0180      52 -75.8247      53 -75.3133      54 -75.2615      55 -76.2105
      56 -75.3606      57 -75.9174      58 -76.2510      59 -76.0108      60 -76.1002
      61 -75.4689      62 -76.1191      63 -76.0515      64 -76.1043      65 -75.9950
      66 -76.1693      67 -76.2396      68 -76.2222      69 -75.2579      70 -75.9883
      71 -75.1921      72 -74.9088      73 -89.3730      74 -89.7224      75 -89.7657
      76 -89.7101      77 -89.8101      78 -89.8992      79 -89.7749      80 -88.9668
      81 -89.1362      82 -89.2132      83 -89.3662      84 -89.0135      85 -89.4054
      86 -89.6442      87 -89.7609      88 -89.6975      89 -89.8240      90 -89.8793
      91 -89.8016      92 -88.8995      93 -89.0974      94 -89.3663      95 -89.3317
      96 -37.9029      97 -37.8773      98 -37.6439      99 -37.8714     100 -37.9228
     101 -37.8550     102 -37.6553     103 -37.8949     104-108.4763     105-108.5489
     106-108.4806     107-108.4188     108-108.1480     109-108.5389     110-108.5858
     111-108.4879     112-108.1616
```

Here p = 0.000, and C = −0.168 V with a scatter of 0.174 V, so the correction is 0.000 − 0.4703 × (0.000)² + 0.4703 × (−1.000)² − (−1.000)(−0.168) − (−1)(0.000) = +0.302 eV. Charge −1 then relaxes by (−1214.2271 + (0.302)) − (−1214.9841 + (0.092)) = 0.97 eV. At these atoms the electron is spread widely enough to count as a band's, so the defect's own relaxation energy may be larger than this.

The level is the difference of the two formation energies, 7.97 − (4.89) = 3.08 eV above the valence band. A carrier spread out at the other charge's atoms, so the marked energies may be only bounds, with no band shape.

| The carrier comes from or goes to the | Zero-phonon line (eV) | Absorption (eV) | Emission (eV) | Width at 300 K (eV) |
|---|---|---|---|---|
| conduction band | 4.06 − 3.08 = 0.97 | 0.97 + 1.73 = 2.71 ± 0.15 | 0.97 − 0.97 = 0.00 ± 0.18 or less |  |
| valence band | 3.08 | 3.08 + 0.97 = 4.05 ± 0.18 or more | 3.08 − 1.73 = 1.35 ± 0.15 |  |

### The O interstitial (−1/−2)

Among the native defects, the two relaxed states gave these values.

| State | E_defect − E_perfect (eV) | Far atoms' constant (V) | E_corr (eV) | E_f against the pure elements, at E_F = 0 (eV) |
|---|---|---|---|---|
| O interstitial at −1 | −1.258 | −0.054 | 0.172 | 2.77 |
| O interstitial at −2 | 2.366 | −0.090 | 0.725 | 5.12 |

At charge −1, with the atoms of charge −2, VASP ended with these iterations and levels, in eV.

```
       N       E                     dE             d eps       ncg     rms          rms(c)
...
DAV:  14    -0.120988490253E+04    0.22148E-02   -0.79414E-03  2112   0.401E-01    0.159E-01
DAV:  15    -0.120988358489E+04    0.13176E-02   -0.56028E-03  1680   0.252E-01    0.861E-02
DAV:  16    -0.120988238514E+04    0.11998E-02   -0.63125E-04   920   0.192E-01    0.517E-02
DAV:  17    -0.120988105754E+04    0.13276E-02   -0.25817E-03  1616   0.313E-01    0.652E-02
DAV:  18    -0.120988081684E+04    0.24070E-03   -0.22198E-03  1360   0.228E-01    0.419E-02
DAV:  19    -0.120988099212E+04   -0.17528E-03   -0.22134E-03  1608   0.144E-01
   1 F= -.12098810E+04 E0= -.12098810E+04  d E =-.331521E-27  mag=    -1.0000

  free  energy   TOTEN  =     -1209.88099212 eV
  energy  without entropy=    -1209.88099212  energy(sigma->0) =    -1209.88099212

 spin component 1
 k-point     1 :       0.1880   -0.3550    0.4580
  band No.  band energies     occupation
    334       1.7497      1.00000
    335       1.7720      1.00000
    336       1.9567      1.00000
    337       2.0967      1.00000
    338       2.2107      1.00000
    339       2.3191      1.00000
    340       2.6328      0.00000
    341       5.7229      0.00000
    342       5.9377      0.00000
    343       6.4619      0.00000
    344       6.5437      0.00000
    345       6.7746      0.00000
 spin component 2
 k-point     1 :       0.1880   -0.3550    0.4580
  band No.  band energies     occupation
    335       1.7270      1.00000
    336       1.7506      1.00000
    337       1.9512      1.00000
    338       2.0968      1.00000
    339       2.1783      1.00000
    340       2.3190      1.00000
    341       5.7041      0.00000
    342       5.8149      0.00000
    343       6.4330      0.00000
    344       6.4870      0.00000
    345       6.6966      0.00000
    346       6.7947      0.00000
```

This single point took 3 min of wall time on 16 CPU cores. Its potentials at the atoms were these, and are compared with those of the old charge's relaxed cell. Its atoms are O 1 to 73, Si 74 to 97, Ge 98 to 105 and Sn 106 to 113.

```
       1 -76.3405       2 -76.2315       3 -76.0463       4 -76.0838       5 -76.1442
       6 -75.8352       7 -76.3610       8 -76.1186       9 -75.9531      10 -76.2277
      11 -76.1464      12 -75.7806      13 -76.1969      14 -76.3564      15 -75.8464
      16 -76.0185      17 -75.6811      18 -75.0939      19 -76.6103      20 -76.4590
      21 -76.3333      22 -76.4871      23 -76.4661      24 -76.5785      25 -76.8086
      26 -76.5982      27 -76.4475      28 -76.5880      29 -76.6746      30 -76.3024
      31 -76.5612      32 -76.6517      33 -76.0885      34 -76.0676      35 -75.2168
      36 -75.1046      37 -76.0426      38 -76.1855      39 -76.0538      40 -74.7240
      41 -75.9051      42 -76.1579      43 -76.3558      44 -75.9941      45 -75.5582
      46 -76.2357      47 -76.1836      48 -75.9674      49 -75.9138      50 -76.3723
      51 -75.8719      52 -76.1488      53 -74.7520      54 -75.0267      55 -76.5490
      56 -76.5023      57 -76.2921      58 -76.4464      59 -76.4259      60 -76.5865
      61 -76.5332      62 -76.5710      63 -76.4135      64 -76.4172      65 -76.4730
      66 -76.3399      67 -76.5526      68 -76.8052      69 -76.0750      70 -76.1012
      71 -75.1957      72 -75.1773      73 -75.6707      74 -89.1438      75 -89.4309
      76 -89.4507      77 -89.3238      78 -89.3646      79 -89.5276      80 -89.2012
      81 -89.3620      82 -89.2858      83 -89.7574      84 -89.6119      85 -89.7517
      86 -89.1053      87 -89.3226      88 -89.4499      89 -88.8706      90 -89.4665
      91 -89.4448      92 -89.3352      93 -89.2422      94 -89.2832      95 -89.6506
      96 -89.5970      97 -89.8434      98 -37.8114      99 -38.2142     100 -38.3340
     101 -38.3693     102 -37.2491     103 -38.2081     104 -38.3987     105 -38.3496
     106-108.7567     107-108.5020     108-108.4226     109-108.4114     110-108.5596
     111-108.5509     112-108.4629     113-109.8654
```

Here p = 1.038, and C = 0.027 V with a scatter of 0.074 V, so the correction is 0.725 − 0.4703 × (−0.962)² + 0.4703 × (0.038)² − (0.038)(0.027) − (+1)(−0.090) = +0.379 eV. Charge −1 then relaxes by (−1209.8810 + (0.379)) − (−1210.3098 + (0.172)) = 0.64 eV.

At charge −2, with the atoms of charge −1, VASP ended with these iterations and levels, in eV.

```
       N       E                     dE             d eps       ncg     rms          rms(c)
...
DAV:  16    -0.120501260831E+04    0.16541E-02   -0.12961E-03   672   0.894E-02    0.820E-01
DAV:  17    -0.120501031210E+04    0.22962E-02   -0.42774E-04   400   0.624E-02    0.791E-01
DAV:  18    -0.120499695573E+04    0.13356E-01   -0.38477E-02   832   0.461E-01    0.347E-01
DAV:  19    -0.120499731695E+04   -0.36121E-03   -0.76655E-03   696   0.147E-01    0.120E-01
DAV:  20    -0.120499804977E+04   -0.73282E-03   -0.14915E-03   416   0.798E-02    0.203E-01
DAV:  21    -0.120499785437E+04    0.19540E-03   -0.20179E-04   376   0.466E-02
   1 F= -.12049979E+04 E0= -.12049978E+04  d E =-.201437E-03

  free  energy   TOTEN  =     -1204.99785437 eV
  energy  without entropy=    -1204.99765293  energy(sigma->0) =    -1204.99775365

 k-point     1 :       0.1880   -0.3550    0.4580
  band No.  band energies     occupation
    335       2.1417      2.00000
    336       2.6619      2.00000
    337       2.9760      2.00000
    338       3.3838      2.00000
    339       3.8111      2.00000
    340       5.3352      1.99787
    341       5.4221      0.00213
    342       5.8780      0.00000
    343       6.3250      0.00000
    344       6.3916      0.00000
    345       6.6147      0.00000
    346       6.9281      0.00000
```

This single point took 6 min of wall time on 16 CPU cores. Its potentials at the atoms were these, and are compared with those of the old charge's relaxed cell. Its atoms are O 1 to 73, Si 74 to 97, Ge 98 to 105 and Sn 106 to 113.

```
       1 -76.3265       2 -76.8033       3 -76.7097       4 -75.6987       5 -76.4764
       6 -76.5781       7 -77.0112       8 -76.1924       9 -75.7985      10 -76.8808
      11 -76.8329      12 -75.8933      13 -76.1979      14 -76.9799      15 -76.4579
      16 -75.2797      17 -74.0399      18 -75.7225      19 -76.8204      20 -76.1295
      21 -75.9323      22 -76.8739      23 -76.5206      24 -76.4237      25 -76.1174
      26 -76.6818      27 -76.6154      28 -75.7495      29 -75.7572      30 -76.7459
      31 -76.8704      32 -76.2679      33 -74.9833      34 -76.5563      35 -75.7215
      36 -73.7837      37 -76.1684      38 -76.8052      39 -76.6546      40 -76.0093
      41 -76.4859      42 -76.5699      43 -77.0017      44 -76.0839      45 -76.0134
      46 -76.8880      47 -76.8483      48 -75.7500      49 -76.1418      50 -76.9932
      51 -76.4738      52 -75.0567      53 -74.7552      54 -75.6844      55 -76.8083
      56 -76.2492      57 -76.1032      58 -76.8526      59 -76.5196      60 -76.4262
      61 -76.2716      62 -76.6982      63 -76.6339      64 -76.0147      65 -75.8967
      66 -76.7761      67 -76.8435      68 -76.1946      69 -75.3421      70 -76.5946
      71 -75.7209      72 -74.6224      73 -72.5350      74 -89.7755      75 -89.2790
      76 -90.0924      77 -89.2529      78 -90.0628      79 -90.0324      80 -89.5200
      81 -88.3929      82 -89.6957      83 -89.0763      84 -89.9479      85 -89.3156
      86 -89.7422      87 -89.1439      88 -90.0855      89 -89.2789      90 -90.0741
      91 -90.0560      92 -89.4503      93 -88.8540      94 -89.7092      95 -89.2770
      96 -89.9330      97 -89.3085      98 -37.0504      99 -38.4625     100 -38.1223
     101 -38.4219     102 -37.4969     103 -38.4737     104 -38.1693     105 -38.4249
     106-106.7965     107-109.0623     108-109.0427     109-107.8564     110-107.9419
     111-109.0603     112-108.9994     113-106.8197
```

Here p = 0.519, and C = −0.191 V with a scatter of 0.199 V, so the correction is 0.172 − 0.4703 × (−0.481)² + 0.4703 × (−1.481)² − (−1.481)(−0.191) − (−1)(−0.054) = +0.758 eV. Charge −2 then relaxes by (−1204.9977 + (0.758)) − (−1206.6861 + (0.725)) = 1.72 eV.

The level is the difference of the two formation energies, 5.12 − (2.77) = 2.35 eV above the valence band. Charge −1 is never the lowest, so it is metastable. No band shape: the two structures differ by up to 1.8 Å, by a rebuilding or a change of site, so absorption and emission needn't belong to one cycle.

| The carrier comes from or goes to the | Zero-phonon line (eV) | Absorption (eV) | Emission (eV) | Width at 300 K (eV) |
|---|---|---|---|---|
| conduction band | 4.06 − 2.35 = 1.70 | 1.70 + 0.64 = 2.34 ± 0.15 | 1.70 − 1.72 = −0.02 ± 0.31 (so no light) |  |
| valence band | 2.35 | 2.35 + 1.72 = 4.07 ± 0.31 | 2.35 − 0.64 = 1.72 ± 0.15 |  |

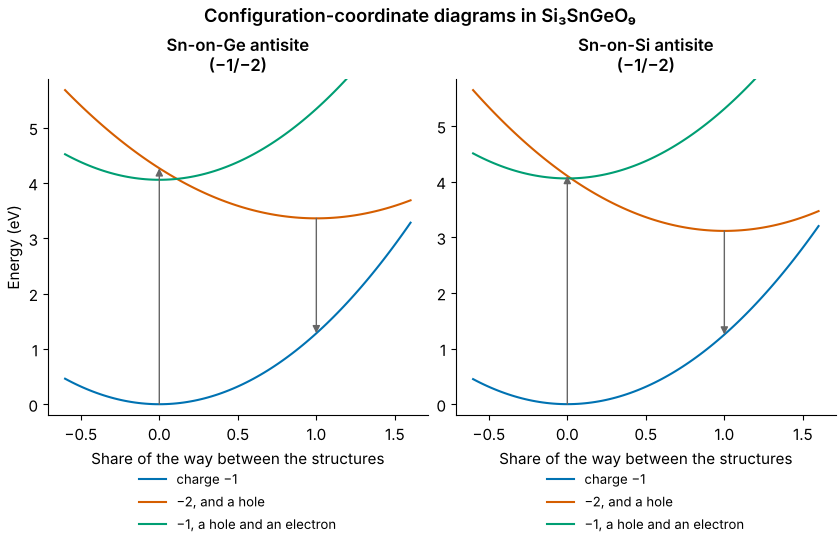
For two transitions that have a band shape, each charge state's energy along the straight line between the two relaxed structures, drawn as a parabola through its two calculated points. The arrow up is absorption of an electron from the valence band into the defect, and any arrow down is emission as a hole is caught. The green curve is the blue one raised by the gap.

### Limits

Only two points fix each parabola, so a large change of structure is described roughly. No transition's strength was calculated, nor the rate at which it would pass without light, so these are where bands would lie and not how bright they would be. An absorption above the gap would be hidden by the crystal's own. The error bars leave out the cell's size and the functional.
